# Simulated properties of Sc2Ti3Si3H30, polymorph S147

The nominal charges in Sc2Ti3Si3H30 are Sc +3, Ti +4, Si +4 and H -1. A structure search gave the polymorphs and their orderings their names. “The learned potential” is the interatomic potential of that search. These logs supplement a report on the compound, whose other calculations supply the inputs that aren't derived here.

S147, an ordered state, as relaxed in r²SCAN+rVV10 with no U, in fractional coordinates:
P1; a 3.240, b 5.071, c 27.146, α 86.3, β 87.9, γ 90.0
Sc 0.706 0.437 0.160
Sc 0.124 0.142 0.433
Ti 0.196 0.935 0.193
Ti 0.161 0.878 0.309
Ti 0.652 0.393 0.338
Si 0.679 0.654 0.249
Si 0.132 0.648 0.399
Si 0.678 0.171 0.253
H 0.790 0.181 0.592
H 0.725 0.569 0.654
H 0.707 0.530 0.767
H 0.611 0.484 0.881
H 0.272 0.973 0.032
H 0.821 0.045 0.946
H 0.611 0.662 0.637
H 0.054 0.004 0.813
H 0.841 0.440 0.078
H 0.362 0.690 0.531
H 0.649 0.758 0.348
H 0.209 0.231 0.147
H 0.162 0.517 0.306
H 0.251 0.972 0.060
H 0.707 0.970 0.156
H 0.925 0.089 0.578
H 0.221 0.140 0.706
H 0.171 0.096 0.827
H 0.756 0.965 0.926
H 0.303 0.539 0.973
H 0.492 0.581 0.865
H 0.107 0.056 0.690
H 0.597 0.632 0.752
H 0.611 0.118 0.476
H 0.208 0.607 0.546
H 0.636 0.151 0.392
H 0.211 0.670 0.147
H 0.149 0.180 0.349
H 0.187 0.442 0.990
H 0.620 0.491 0.078
Sc has 5 or 6 H at 1.97–2.28 Å (uncounted ones from 2.38); Ti has 4 or 6 H at 1.83–2.01 Å; Si has 0 or 2 H at 2.18–2.19 Å; H–H contacts of 0.74–0.76 Å; Ti–Ti contacts of 3.01 Å.
By those neighbours, the Sc polyhedra share edges with one another and form chains; the Ti polyhedra share corners and edges with one another and form chains and sheets; the Si polyhedra share corners with one another and form isolated groups and chains. All the bonds between cations and anions together form isolated groups and sheets.

A calculation below may use another cell or other axes, or relax the structure again.

## Powder patterns and thermal motion of polymorph S147

DFT here is VASP in r²SCAN+rVV10.

The phonons here are calculated in the learned interatomic potential that was used for the structure search.

A powder pattern is how a laboratory would recognise the phase. The lines' places follow from the cell by Bragg's law, λ = 2d sin θ, and their strengths from the structure factor F = Σ f·exp(−2π² g·U·g)·exp(2πi g·r), summed over the atoms. Here g is the reciprocal vector of length 1/d, r an atom's place, U its tensor of mean square displacements, and f its scattering strength. For X-rays f starts at the atomic number and falls with sin θ/λ, and for neutrons it's a fixed length, which doesn't grow with the atomic number. Both come from standard tables for neutral, natural atoms. The wavelength is set to λ = 1.5406 Å (copper Kα₁) throughout.

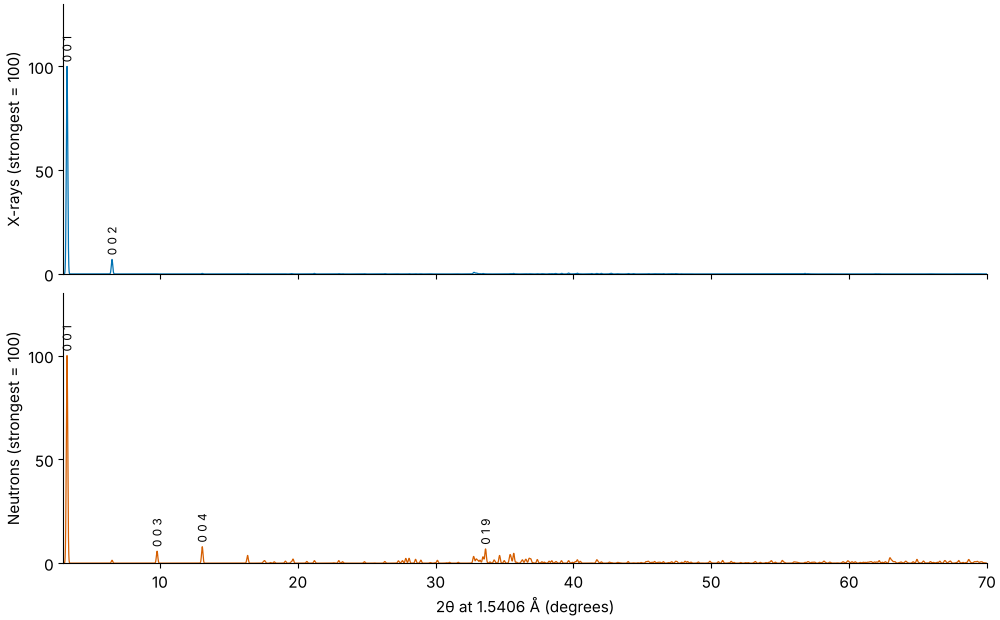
The calculated powder pattern of S147, for X-rays (top) and neutrons (bottom). Lines are given a full width of 0.12°, and some strong peaks are labelled, in the conventional cell of S147, by the reflection that adds the most at their top.

### Polymorph S147

DFT's static cell, in P1, has a = 3.240, b = 5.071 and c = 27.146 Å, with α = 86.3°, β = 87.9° and γ = 90.0°. No thermal expansion could be calculated for it, so that cell is used, and a warm sample's lines would shift.

Its harmonic phonons in the learned potential aren't all real as interpolated, so no thermal factors are applied, and the lines at high angles are too strong.

#### The strongest X-ray line, worked through

For 0 0 1, d = 27.0705 Å, so 2θ = 3.26° and sin θ/λ = 0.0185 per Å. Each element's sum is over its atoms in the calculated cell of 38, and holds their phases.

| Element | f (electrons) | Sum, real part | Imaginary part |
| --- | --- | --- | --- |
| H | 0.99 | 2.843 | −3.931 |
| Si | 13.92 | −0.816 | 2.591 |
| Sc | 20.87 | −0.375 | 1.252 |
| Ti | 21.88 | −0.538 | 2.719 |

Adding f times each sum gives |F| = 121.1 electrons. The line's strength is |F|² times the number of equivalent reflections, 2, times the Lorentz and polarisation factor (1 + cos²2θ)/(sin²θ·cos θ) = 2467.0. Neutrons have the same form without the factor 1 + cos²2θ.

#### Lines

From 2θ = 3.1° to 70°, 45 distinct reflections reach 1% of the strongest for X-rays or for neutrons. Reflections that overlap are listed apart.

| h k l | d (Å) | 2θ (°) | Equivalents | X-ray F (electrons) | X-ray strength (strongest = 100) | Neutron F (fm) | Neutron strength (strongest = 100) |
| --- | --- | --- | --- | --- | --- | --- | --- |
| 0 0 1 | 27.0705 | 3.26 | 2 | 121.1 | 100.0 | 35.7 | 100.0 |
| 0 0 2 | 13.5352 | 6.53 | 2 | 64.2 | 7.0 | 8.4 | 1.4 |
| 0 0 3 | 9.0235 | 9.79 | 2 | 8.7 | 0.1 | 25.6 | 5.7 |
| 0 0 4 | 6.7676 | 13.07 | 2 | 23.9 | 0.2 | 40.1 | 7.9 |
| 0 0 5 | 5.4141 | 16.36 | 2 | 21.2 | 0.1 | 34.3 | 3.7 |
| 0 1 1 | 5.0338 | 17.60 | 2 | 5.3 | 0.0 | 19.9 | 1.1 |
| 0 0 6 | 4.5117 | 19.66 | 2 | 13.1 | 0.0 | 29.7 | 2.0 |
| 0 1 4 | 4.1857 | 21.21 | 2 | 40.0 | 0.2 | 25.1 | 1.2 |
| 0 0 7 | 3.8672 | 22.98 | 2 | 32.4 | 0.1 | 27.5 | 1.2 |
| 0 1 −6 | 3.2636 | 27.30 | 2 | 24.3 | 0.1 | 30.9 | 1.1 |
| 1 0 1 | 3.2292 | 27.60 | 2 | 17.4 | 0.0 | 31.4 | 1.1 |
| 1 0 −1 | 3.2017 | 27.84 | 2 | 25.9 | 0.1 | 44.8 | 2.3 |
| 1 0 2 | 3.1756 | 28.08 | 2 | 30.4 | 0.1 | 43.6 | 2.1 |
| 1 0 −2 | 3.1239 | 28.55 | 2 | 30.9 | 0.1 | 41.3 | 1.8 |
| 1 0 3 | 3.0837 | 28.93 | 2 | 28.7 | 0.1 | 37.0 | 1.4 |
| 1 0 4 | 2.9632 | 30.13 | 2 | 19.1 | 0.0 | 37.3 | 1.4 |
| 0 1 −8 | 2.7318 | 32.76 | 2 | 48.2 | 0.1 | 51.7 | 2.2 |
| 1 −1 1 | 2.7149 | 32.97 | 2 | 62.0 | 0.2 | 40.6 | 1.4 |
| 1 1 2 | 2.7062 | 33.07 | 2 | 50.2 | 0.2 | 35.4 | 1.0 |
| 1 1 −1 | 2.6940 | 33.23 | 2 | 48.9 | 0.1 | 42.0 | 1.4 |
| −1 1 2 | 2.6785 | 33.43 | 2 | 41.0 | 0.1 | 42.3 | 1.4 |
| 1 0 6 | 2.6772 | 33.44 | 2 | 17.0 | 0.0 | 39.3 | 1.2 |
| 0 1 9 | 2.6630 | 33.63 | 2 | 21.5 | 0.0 | 92.0 | 6.7 |
| −1 1 3 | 2.6163 | 34.25 | 2 | 17.6 | 0.0 | 43.8 | 1.5 |
| 1 1 4 | 2.5875 | 34.64 | 2 | 12.0 | 0.0 | 41.1 | 1.3 |
| 1 0 −6 | 2.5867 | 34.65 | 2 | 6.9 | 0.0 | 57.2 | 2.5 |
| 1 1 −3 | 2.5628 | 34.98 | 2 | 15.9 | 0.0 | 40.9 | 1.2 |
| 0 2 1 | 2.5346 | 35.39 | 2 | 42.5 | 0.1 | 64.5 | 3.0 |
| 0 2 0 | 2.5302 | 35.45 | 2 | 17.6 | 0.0 | 41.7 | 1.3 |
| 0 1 −9 | 2.5146 | 35.68 | 2 | 54.6 | 0.2 | 77.5 | 4.3 |
| 1 1 −4 | 2.4724 | 36.31 | 2 | 36.9 | 0.1 | 47.0 | 1.5 |
| 0 1 10 | 2.4545 | 36.58 | 2 | 39.3 | 0.1 | 41.8 | 1.2 |
| −1 1 5 | 2.4421 | 36.77 | 2 | 35.9 | 0.1 | 41.6 | 1.2 |
| 1 0 −7 | 2.4396 | 36.81 | 2 | 32.9 | 0.1 | 43.3 | 1.3 |
| 1 −1 5 | 2.4331 | 36.91 | 2 | 35.7 | 0.1 | 53.3 | 1.9 |
| 1 1 6 | 2.4036 | 37.38 | 2 | 45.1 | 0.1 | 51.5 | 1.7 |
| −1 1 6 | 2.3405 | 38.43 | 2 | 56.3 | 0.1 | 43.6 | 1.2 |
| 1 1 7 | 2.2999 | 39.14 | 2 | 56.5 | 0.1 | 43.4 | 1.1 |
| 0 2 −5 | 2.2370 | 40.28 | 2 | 78.9 | 0.2 | 49.6 | 1.4 |
| 1 0 −9 | 2.1650 | 41.68 | 2 | 71.5 | 0.2 | 48.6 | 1.3 |
| −1 2 7 | 1.7948 | 50.83 | 2 | 18.2 | 0.0 | 55.7 | 1.2 |
| 0 3 10 | 1.4754 | 62.94 | 2 | 41.5 | 0.0 | 73.1 | 1.5 |
| 0 3 −8 | 1.4718 | 63.12 | 2 | 18.6 | 0.0 | 67.5 | 1.2 |
| 2 1 −6 | 1.4349 | 64.94 | 2 | 7.2 | 0.0 | 63.7 | 1.1 |
| −1 1 17 | 1.3783 | 67.96 | 2 | 17.2 | 0.0 | 69.7 | 1.2 |

### Limits

Texture, absorption, anomalous scattering and diffuse scattering are left out. The peaks' angles have no error bar, since the learned potential's relaxed structure is too far from DFT's for their lines to be compared. No thermal factors or expansion could be calculated for S147, since too many of its interpolated phonons in the learned potential are imaginary. Ordinary hydrogen gives neutrons a large incoherent background, and the deuteride's strengths would differ.

## Fermi surface and conduction of Sc2Ti3Si3H30 (S147)

The bands are VASP's, in r²SCAN, with a Hubbard U where the polymorph has one.

The values are those of state S147, which stands for the polymorph.

The cell, in Å, is the one relaxed in r²SCAN+rVV10, with 38 atoms. Tensors are in its Cartesian frame.

```
    3.2404    -0.0001     0.0003
    0.0025     5.0712     0.0007
    0.9808     1.7654    27.0708
```

The density was found in r²SCAN without spin polarisation or U, in VASP, with plane waves to 500 eV on a 10×6×2 mesh. The levels were then calculated on a 20×14×4 mesh, at 564 distinct points, and BoltzTraP2's Fourier series carried them to a 165×99×21 one. All that took 4442 s on 16 CPUs (AMD EPYC). These are the levels of the 7 bands that come nearest to the Fermi level, in eV from VASP's value of it, at the 120 points where one is nearest.

| k | Band 47 | Band 48 | Band 49 | Band 50 | Band 51 | Band 52 | Band 53 |
| --- | --- | --- | --- | --- | --- | --- | --- |
| (0, 0.429, 0) | −0.662 | −0.239 | −0.002 | 0.023 | 0.474 | 0.476 | 0.807 |
| (0, 0.429, 0.25) | −0.662 | −0.239 | −0.002 | 0.023 | 0.474 | 0.476 | 0.807 |
| (0, −0.429, 0.25) | −0.662 | −0.239 | −0.002 | 0.023 | 0.474 | 0.476 | 0.807 |
| (0, 0.429, 0.5) | −0.662 | −0.239 | −0.002 | 0.023 | 0.474 | 0.476 | 0.807 |
| (0.3, 0, 0) | −1.770 | −1.624 | −1.257 | −0.580 | 0.010 | 1.093 | 1.197 |
| (0.3, 0, 0.25) | −1.770 | −1.624 | −1.257 | −0.580 | 0.010 | 1.093 | 1.197 |
| (−0.3, 0, 0.25) | −1.770 | −1.624 | −1.257 | −0.580 | 0.010 | 1.093 | 1.197 |
| (0.3, 0, 0.5) | −1.770 | −1.624 | −1.257 | −0.580 | 0.010 | 1.093 | 1.197 |
| (0.35, 0.357, 0) | −1.935 | −1.529 | −1.323 | −0.508 | −0.017 | 0.411 | 0.659 |
| (−0.35, 0.357, 0) | −1.935 | −1.529 | −1.319 | −0.521 | −0.017 | 0.386 | 0.717 |
| (0.1, 0.5, 0) | −0.766 | −0.595 | −0.454 | 0.017 | 0.084 | 0.491 | 0.906 |
| (0.35, 0.357, 0.25) | −1.935 | −1.529 | −1.323 | −0.508 | −0.017 | 0.411 | 0.659 |
| (−0.35, 0.357, 0.25) | −1.935 | −1.529 | −1.319 | −0.521 | −0.017 | 0.386 | 0.717 |
| (0.1, 0.5, 0.25) | −0.766 | −0.595 | −0.454 | 0.017 | 0.084 | 0.491 | 0.906 |
| (−0.1, 0.5, 0.25) | −0.766 | −0.595 | −0.454 | 0.017 | 0.084 | 0.491 | 0.906 |
| (0.35, −0.357, 0.25) | −1.935 | −1.529 | −1.319 | −0.521 | −0.017 | 0.386 | 0.717 |
| (−0.35, −0.357, 0.25) | −1.935 | −1.529 | −1.323 | −0.508 | −0.017 | 0.411 | 0.659 |
| (0.35, 0.357, 0.5) | −1.935 | −1.529 | −1.323 | −0.508 | −0.017 | 0.411 | 0.659 |
| (−0.35, 0.357, 0.5) | −1.935 | −1.529 | −1.319 | −0.521 | −0.017 | 0.386 | 0.717 |
| (0.1, 0.5, 0.5) | −0.766 | −0.595 | −0.454 | 0.017 | 0.084 | 0.491 | 0.906 |
| (0.3, 0.071, 0) | −1.800 | −1.602 | −1.269 | −0.561 | 0.020 | 0.984 | 1.206 |
| (−0.3, 0.071, 0) | −1.801 | −1.599 | −1.270 | −0.564 | 0.020 | 0.982 | 1.209 |
| (0.3, 0.071, 0.25) | −1.800 | −1.602 | −1.269 | −0.561 | 0.020 | 0.984 | 1.206 |
| (−0.3, 0.071, 0.25) | −1.801 | −1.599 | −1.270 | −0.564 | 0.020 | 0.982 | 1.209 |
| (0.3, −0.071, 0.25) | −1.801 | −1.599 | −1.270 | −0.564 | 0.020 | 0.982 | 1.209 |
| (−0.3, −0.071, 0.25) | −1.800 | −1.602 | −1.269 | −0.561 | 0.020 | 0.984 | 1.206 |
| (0.3, 0.071, 0.5) | −1.800 | −1.602 | −1.269 | −0.561 | 0.020 | 0.984 | 1.206 |
| (−0.3, 0.071, 0.5) | −1.801 | −1.599 | −1.270 | −0.564 | 0.020 | 0.982 | 1.209 |
| (0.05, 0.5, 0) | −0.642 | −0.304 | −0.210 | 0.022 | 0.326 | 0.450 | 0.799 |
| (0.05, 0.5, 0.25) | −0.642 | −0.304 | −0.210 | 0.022 | 0.326 | 0.450 | 0.799 |
| (−0.05, 0.5, 0.25) | −0.642 | −0.304 | −0.210 | 0.022 | 0.326 | 0.450 | 0.799 |
| (0.05, 0.5, 0.5) | −0.642 | −0.304 | −0.210 | 0.022 | 0.326 | 0.450 | 0.799 |
| (0, 0.5, 0) | −0.616 | −0.178 | −0.065 | −0.024 | 0.417 | 0.466 | 0.801 |
| (0, 0.5, 0.25) | −0.616 | −0.178 | −0.065 | −0.024 | 0.417 | 0.466 | 0.801 |
| (0, 0.5, 0.5) | −0.616 | −0.178 | −0.065 | −0.024 | 0.417 | 0.466 | 0.801 |
| (0.5, 0.429, 0) | −1.892 | −1.623 | −0.976 | −0.673 | −0.026 | 0.444 | 0.748 |
| (0.5, 0.429, 0.25) | −1.892 | −1.623 | −0.976 | −0.673 | −0.026 | 0.444 | 0.748 |
| (0.5, −0.429, 0.25) | −1.892 | −1.623 | −0.976 | −0.673 | −0.026 | 0.444 | 0.748 |
| (0.5, 0.429, 0.5) | −1.892 | −1.622 | −0.976 | −0.673 | −0.026 | 0.444 | 0.748 |
| (0, 0.286, 0) | −0.724 | −0.409 | 0.029 | 0.378 | 0.565 | 0.718 | 0.721 |
| (0.45, 0.429, 0) | −1.889 | −1.600 | −1.026 | −0.606 | −0.029 | 0.413 | 0.584 |
| (0.2, 0.5, 0) | −1.316 | −1.172 | −0.713 | −0.564 | 0.029 | 0.641 | 0.949 |
| (0, 0.286, 0.25) | −0.724 | −0.409 | 0.029 | 0.378 | 0.565 | 0.718 | 0.721 |
| (0.45, 0.429, 0.25) | −1.889 | −1.600 | −1.026 | −0.606 | −0.029 | 0.413 | 0.584 |
| (0.2, 0.5, 0.25) | −1.316 | −1.172 | −0.713 | −0.564 | 0.029 | 0.641 | 0.949 |
| (−0.2, 0.5, 0.25) | −1.316 | −1.172 | −0.713 | −0.564 | 0.029 | 0.641 | 0.949 |
| (−0.45, −0.429, 0.25) | −1.889 | −1.600 | −1.026 | −0.606 | −0.029 | 0.413 | 0.585 |
| (0, −0.286, 0.25) | −0.724 | −0.409 | 0.029 | 0.378 | 0.565 | 0.718 | 0.721 |
| (0, 0.286, 0.5) | −0.724 | −0.409 | 0.029 | 0.378 | 0.565 | 0.718 | 0.721 |
| (0.45, 0.429, 0.5) | −1.889 | −1.600 | −1.026 | −0.606 | −0.029 | 0.413 | 0.585 |
| (0.2, 0.5, 0.5) | −1.316 | −1.172 | −0.713 | −0.564 | 0.029 | 0.641 | 0.949 |
| (0.05, 0.286, 0) | −0.774 | −0.526 | −0.031 | 0.394 | 0.456 | 0.646 | 0.796 |
| (−0.05, 0.286, 0) | −0.775 | −0.527 | −0.031 | 0.392 | 0.458 | 0.647 | 0.793 |
| (0.05, 0.286, 0.25) | −0.774 | −0.526 | −0.031 | 0.394 | 0.456 | 0.646 | 0.796 |
| (−0.05, 0.286, 0.25) | −0.775 | −0.527 | −0.031 | 0.392 | 0.458 | 0.647 | 0.793 |
| (0.05, −0.286, 0.25) | −0.775 | −0.527 | −0.031 | 0.392 | 0.458 | 0.647 | 0.793 |
| (−0.05, −0.286, 0.25) | −0.774 | −0.526 | −0.031 | 0.394 | 0.456 | 0.646 | 0.796 |
| (0.05, 0.286, 0.5) | −0.774 | −0.526 | −0.031 | 0.394 | 0.456 | 0.646 | 0.796 |
| (−0.05, 0.286, 0.5) | −0.775 | −0.527 | −0.031 | 0.392 | 0.458 | 0.647 | 0.793 |
| (0.4, 0.429, 0) | −1.869 | −1.547 | −1.094 | −0.513 | −0.033 | 0.405 | 0.460 |
| (0.4, 0.429, 0.25) | −1.869 | −1.547 | −1.094 | −0.513 | −0.033 | 0.405 | 0.460 |
| (−0.4, −0.429, 0.25) | −1.869 | −1.547 | −1.094 | −0.513 | −0.033 | 0.405 | 0.460 |
| (0.4, 0.429, 0.5) | −1.869 | −1.547 | −1.094 | −0.513 | −0.033 | 0.405 | 0.460 |
| (0.15, 0.5, 0) | −1.069 | −0.956 | −0.606 | −0.259 | 0.034 | 0.572 | 0.998 |
| (0.15, 0.5, 0.25) | −1.069 | −0.956 | −0.606 | −0.259 | 0.034 | 0.572 | 0.998 |
| (−0.15, 0.5, 0.25) | −1.069 | −0.956 | −0.606 | −0.259 | 0.034 | 0.572 | 0.998 |
| (0.15, 0.5, 0.5) | −1.069 | −0.955 | −0.606 | −0.259 | 0.034 | 0.572 | 0.998 |
| (0, 0.214, 0) | −0.669 | −0.461 | −0.036 | 0.566 | 0.589 | 0.688 | 0.728 |
| (0, 0.214, 0.25) | −0.669 | −0.461 | −0.036 | 0.566 | 0.589 | 0.688 | 0.728 |
| (0, −0.214, 0.25) | −0.669 | −0.461 | −0.036 | 0.566 | 0.589 | 0.688 | 0.728 |
| (0, 0.214, 0.5) | −0.669 | −0.461 | −0.036 | 0.566 | 0.589 | 0.688 | 0.728 |
| (0.25, 0.5, 0) | −1.421 | −1.253 | −0.851 | −0.706 | 0.042 | 0.671 | 0.768 |
| (0.25, 0.5, 0.25) | −1.421 | −1.253 | −0.851 | −0.706 | 0.042 | 0.671 | 0.768 |
| (−0.25, 0.5, 0.25) | −1.421 | −1.253 | −0.851 | −0.706 | 0.042 | 0.671 | 0.768 |
| (0.25, 0.5, 0.5) | −1.421 | −1.253 | −0.851 | −0.706 | 0.042 | 0.671 | 0.768 |
| (−0.1, 0.429, 0) | −0.811 | −0.702 | −0.339 | 0.044 | 0.144 | 0.508 | 0.911 |
| (−0.1, 0.429, 0.25) | −0.811 | −0.702 | −0.339 | 0.044 | 0.144 | 0.508 | 0.911 |
| (0.1, −0.429, 0.25) | −0.811 | −0.702 | −0.339 | 0.044 | 0.144 | 0.508 | 0.911 |
| (−0.1, 0.429, 0.5) | −0.811 | −0.702 | −0.339 | 0.044 | 0.144 | 0.508 | 0.911 |
| (0.1, 0.429, 0) | −0.811 | −0.700 | −0.340 | 0.046 | 0.142 | 0.509 | 0.914 |
| (0.1, 0.429, 0.25) | −0.811 | −0.700 | −0.340 | 0.046 | 0.142 | 0.509 | 0.914 |
| (−0.1, −0.429, 0.25) | −0.811 | −0.700 | −0.340 | 0.046 | 0.142 | 0.509 | 0.914 |
| (0.1, 0.429, 0.5) | −0.811 | −0.700 | −0.340 | 0.046 | 0.142 | 0.509 | 0.914 |
| (0.3, 0.143, 0) | −1.867 | −1.555 | −1.296 | −0.516 | 0.048 | 0.809 | 1.158 |
| (−0.3, 0.143, 0) | −1.868 | −1.551 | −1.297 | −0.523 | 0.048 | 0.805 | 1.163 |
| (0.35, 0.429, 0) | −1.783 | −1.484 | −1.122 | −0.519 | 0.048 | 0.364 | 0.500 |
| (0.3, 0.143, 0.25) | −1.867 | −1.555 | −1.296 | −0.516 | 0.048 | 0.809 | 1.158 |
| (−0.3, 0.143, 0.25) | −1.868 | −1.551 | −1.297 | −0.523 | 0.048 | 0.805 | 1.163 |
| (0.35, 0.429, 0.25) | −1.783 | −1.484 | −1.122 | −0.519 | 0.048 | 0.364 | 0.500 |
| (−0.35, −0.429, 0.25) | −1.783 | −1.484 | −1.122 | −0.519 | 0.048 | 0.364 | 0.500 |
| (0.3, −0.143, 0.25) | −1.868 | −1.551 | −1.297 | −0.523 | 0.048 | 0.805 | 1.163 |
| (−0.3, −0.143, 0.25) | −1.867 | −1.555 | −1.296 | −0.516 | 0.048 | 0.809 | 1.158 |
| (0.3, 0.143, 0.5) | −1.867 | −1.555 | −1.296 | −0.516 | 0.048 | 0.809 | 1.158 |
| (−0.3, 0.143, 0.5) | −1.868 | −1.551 | −1.297 | −0.523 | 0.048 | 0.805 | 1.163 |
| (0.35, 0.429, 0.5) | −1.783 | −1.484 | −1.122 | −0.519 | 0.048 | 0.364 | 0.500 |
| (−0.45, 0.429, 0) | −1.889 | −1.600 | −1.025 | −0.606 | −0.049 | 0.439 | 0.594 |
| (−0.45, 0.429, 0.25) | −1.889 | −1.600 | −1.025 | −0.606 | −0.049 | 0.439 | 0.594 |
| (0.45, −0.429, 0.25) | −1.889 | −1.600 | −1.025 | −0.606 | −0.049 | 0.439 | 0.594 |
| (−0.45, 0.429, 0.5) | −1.889 | −1.600 | −1.025 | −0.606 | −0.049 | 0.439 | 0.594 |
| (−0.4, 0.429, 0) | −1.868 | −1.547 | −1.091 | −0.518 | −0.050 | 0.416 | 0.480 |
| (−0.4, 0.429, 0.25) | −1.868 | −1.547 | −1.091 | −0.518 | −0.050 | 0.416 | 0.480 |
| (0.4, −0.429, 0.25) | −1.868 | −1.547 | −1.091 | −0.518 | −0.050 | 0.416 | 0.480 |
| (−0.4, 0.429, 0.5) | −1.868 | −1.547 | −1.091 | −0.518 | −0.050 | 0.416 | 0.480 |
| (−0.05, 0.357, 0) | −0.763 | −0.457 | −0.051 | 0.231 | 0.403 | 0.550 | 0.801 |
| (−0.05, 0.357, 0.25) | −0.763 | −0.457 | −0.051 | 0.231 | 0.403 | 0.550 | 0.801 |
| (0.05, −0.357, 0.25) | −0.763 | −0.457 | −0.051 | 0.231 | 0.403 | 0.550 | 0.801 |
| (−0.05, 0.357, 0.5) | −0.763 | −0.457 | −0.051 | 0.231 | 0.403 | 0.550 | 0.801 |
| (0.05, 0.357, 0) | −0.763 | −0.457 | −0.052 | 0.231 | 0.402 | 0.549 | 0.805 |
| (0.05, 0.357, 0.25) | −0.763 | −0.457 | −0.052 | 0.231 | 0.402 | 0.549 | 0.805 |
| (−0.05, −0.357, 0.25) | −0.763 | −0.457 | −0.052 | 0.231 | 0.402 | 0.549 | 0.805 |
| (0.05, 0.357, 0.5) | −0.763 | −0.457 | −0.052 | 0.231 | 0.402 | 0.549 | 0.805 |
| (−0.35, 0.429, 0) | −1.783 | −1.484 | −1.118 | −0.530 | 0.054 | 0.334 | 0.540 |
| (−0.35, 0.429, 0.25) | −1.783 | −1.484 | −1.118 | −0.530 | 0.054 | 0.333 | 0.539 |
| (0.35, −0.429, 0.25) | −1.783 | −1.484 | −1.118 | −0.530 | 0.054 | 0.333 | 0.540 |
| (−0.35, 0.429, 0.5) | −1.783 | −1.484 | −1.118 | −0.530 | 0.054 | 0.333 | 0.539 |
| (0, 0.357, 0) | −0.722 | −0.332 | 0.057 | 0.162 | 0.511 | 0.610 | 0.763 |
| (0, 0.357, 0.25) | −0.722 | −0.332 | 0.057 | 0.162 | 0.511 | 0.610 | 0.763 |
| (0, −0.357, 0.25) | −0.722 | −0.332 | 0.057 | 0.162 | 0.511 | 0.610 | 0.763 |
| (0, 0.357, 0.5) | −0.722 | −0.332 | 0.057 | 0.162 | 0.511 | 0.610 | 0.763 |
| (0.4, 0.5, 0) | −1.847 | −1.548 | −0.978 | −0.506 | 0.061 | 0.296 | 0.433 |

For the density VASP printed:

```
       N       E                     dE             d eps       ncg     rms          rms(c)
DAV:   1    -0.209791982242E+03   -0.20979E+03   -0.45193E+00 18808   0.129E+01    0.343E+00
DAV:   2    -0.211995924024E+03   -0.22039E+01   -0.25114E+01 21424   0.157E+01    0.978E+00
DAV:   3    -0.209204521620E+03    0.27914E+01   -0.10785E+01 20498   0.137E+01    0.309E+00
DAV:   4    -0.209227829359E+03   -0.23308E-01   -0.45149E-01 20928   0.376E+00    0.175E+00
DAV:   5    -0.209227754752E+03    0.74607E-04   -0.90511E-02 20694   0.197E+00    0.113E+00
DAV:   6    -0.209232644671E+03   -0.48899E-02   -0.78876E-02 21008   0.207E+00    0.781E-01
DAV:   7    -0.209223346394E+03    0.92983E-02   -0.53205E-02 19776   0.178E+00    0.462E-01
DAV:   8    -0.209220421917E+03    0.29245E-02   -0.11821E-02 20856   0.687E-01    0.166E-01
DAV:   9    -0.209219941501E+03    0.48042E-03   -0.14826E-03 20960   0.257E-01    0.605E-02
DAV:  10    -0.209219777123E+03    0.16438E-03   -0.34259E-04 18464   0.125E-01    0.305E-02
DAV:  11    -0.209219664579E+03    0.11254E-03   -0.11977E-04 16552   0.862E-02    0.145E-02
DAV:  12    -0.209219652895E+03    0.11684E-04   -0.96199E-05 14104   0.527E-02    0.915E-03
DAV:  13    -0.209219639580E+03    0.13315E-04   -0.18237E-05 11936   0.365E-02    0.421E-03
DAV:  14    -0.209219640119E+03   -0.53925E-06   -0.20894E-05 11960   0.316E-02
   1 F= -.20921964E+03 E0= -.20921102E+03  d E =-.172377E-01
```

### The Fermi surface

Counting the electrons on the fine mesh at 300 K puts the Fermi level −34 meV from VASP's. The sheets are:

| Band | Share of the zone filled | States per eV and cell | Speed (10⁶ m/s) | Width (eV) |
| --- | --- | --- | --- | --- |
| 49 | 0.960 | 1.05 | 0.20 | 1.57 |
| 50 | 0.746 | 0.920 | 0.39 | 1.81 |
| 51 | 0.294 | 1.31 | 0.33 | 1.31 |

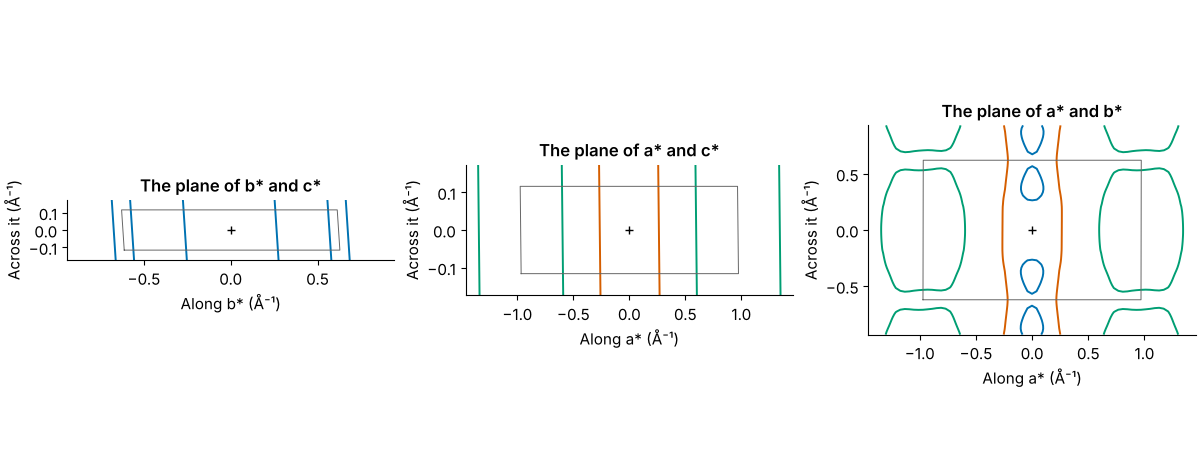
The Fermi surface of Sc2Ti3Si3H30 (S147), cut by three planes through Γ, which the cross marks. The grey outline is one cell of the reciprocal lattice, whose a*, b* and c* lie along the Cartesian directions (1.00, 0.00, −0.04), (0.00, 1.00, −0.07) and (0.00, 0.00, 1.00). A long, thin plane is stretched, so its two axes have different scales. Colours tell the bands apart.

### Conduction

With one time τ between collisions, σ/τ = e² ∑ vv (−∂f/∂E) over a unit volume. At 300 K, in 10¹⁹ S/(m s), it is:

```
    9.525     0.002     0.001
    0.002     2.064     0.000
    0.001     0.000     0.000
```

Each principal value gives a plasma energy ħ√(σ/τε₀). With one free path λ instead, σ/λ is the same sum with each term over its speed. In 10¹⁴ S/m² it is:

```
    2.544    -0.005     0.000
   -0.005     0.822     0.000
    0.000     0.000     0.000
```

3 bands cross the Fermi level, with 0.086 states per eV and atom and a root mean square speed of 0.31×10⁶ m/s. The unscreened plasma energies along the principal axes are under 0.01, 1.0 and 2.2 eV. The product of the resistivity and the free path is 89×10⁻¹⁶ Ω m², the inverse of the mean σ/λ, which is for grains side by side.

| T (K) | Fermi level (meV) | States per eV and atom | σ/τ (S/(m s)) | σ/τ on the coarser mesh | S (μV/K) | S on the coarser mesh |
| --- | --- | --- | --- | --- | --- | --- |
| 300 | −34 | 0.0863 | 3.86×10¹⁹ | 3.50×10¹⁹ | +4.5 | +10.3 |
| 600 | −37 | 0.0919 | 3.84×10¹⁹ | 3.54×10¹⁹ | +6.1 | +13.7 |
| 900 | −38 | 0.0925 | 3.82×10¹⁹ | 3.55×10¹⁹ | +7.5 | +16.0 |

### Limits

The crystal conducts over twenty times worse along (0.00, 0.00, 1.00) than across it, so band transport hardly applies that way. A mesh twice as coarse, on the same density, changes the mean σ/τ by 9%, and a Fourier series smooths the places where bands cross. Spin–orbit coupling is left out. The time between collisions wasn't calculated, since that needs the coupling to phonons, so no resistivity is predicted. One time for all carriers often gives a metal's Seebeck coefficient the wrong sign.
